# Simulated properties of Na2Li2TiSiF12, polymorph S35

The nominal charges in Na2Li2TiSiF12 are Na +1, Li +1, Ti +4, Si +4 and F -1. A structure search gave the polymorphs and their orderings their names. “The learned potential” is the interatomic potential of that search. These logs supplement a report on the compound, whose other calculations supply the inputs that aren't derived here.

S35, an ordered state, as relaxed in r²SCAN+rVV10 with no U, in fractional coordinates:
P312; a 4.985, b 4.985, c 18.986, α 90.0, β 90.0, γ 120.0
Na 2i 0.667 0.333 0.879
Na 2i 0.667 0.333 0.379
Li 2h 0.333 0.667 0.749
Li 1c 0.333 0.667 0.000
Li 1b 0.000 0.000 0.500
Ti 2g 0.000 0.000 0.750
Si 1a 0.000 0.000 0.000
Si 1d 0.333 0.667 0.500
F 6l 0.714 0.989 0.949
F 6l 0.299 0.980 0.805
F 6l 0.619 0.941 0.449
F 6l 0.299 0.982 0.306
Na has 6 F at 2.27–2.28 Å; Li has 6 F at 1.96–2.02 Å; Ti has 6 F at 1.87 Å; Si has 6 F at 1.70 Å.
By those neighbours, no two Na share an anion; no two Li share an anion; no two Ti share an anion; no two Si share an anion. All the bonds between cations and anions together form a three-dimensional network.

A calculation below may use another cell or other axes, or relax the structure again.

## Thermal expansion and heat capacity of polymorph S35

The phonons here are calculated in the learned interatomic potential that was used for the structure search.

A harmonic crystal doesn't expand. A real one does because its frequencies change with strain, so that straining it can lower the phonons' free energy at the cost of some elastic energy. Two routes are taken. The first expands to first order about the static structure, which gives every direction. The second finds the least of the free energy over several volumes, which also gives the bulk modulus against temperature, but it keeps the static shape of the cell at each volume. Neither includes the change of frequency that the phonons' own amplitudes bring.

### Polymorph S35

The structure (P312, 36 atoms) was taken from DFT and relaxed again in the learned potential, since phonons need a structure at rest in the forces that are used. Its volume went from 11.349 to 11.533 Å³ per atom, a change of 1.6%, and the furthest that an atom moved within the cell was 0.021 Å. The conventional cell is then a = 4.998, b = 4.998 and c = 19.196 Å, with α = 90.0°, β = 90.0° and γ = 120.0°.

The force constants come from moving each of the 36 atoms of the primitive cell by ±0.02 Å along three axes, in a supercell of 468 atoms whose shortest repeat is 18.0 Å. On a mesh of 12×12×2 wave vectors, which avoids Γ, the frequencies reach 25.19 THz and average 10.09 THz. As interpolated, the lowest is imaginary, at 0.42i THz, and the 0.03% of the modes that are imaginary or under 0.1 THz are left out of every sum.

The softest interpolated modes were calculated again in supercells that hold their wave vectors, which are given in the conventional cell's reciprocal axes.

| q | Atoms in the supercell | Lowest mode as interpolated (THz) | Calculated directly (THz) |
| --- | --- | --- | --- |
| (−1/8, 1/24, 1/4) | 864 | 0.49i | 0.70 |
| (1/8, 0, −1/4) | 288 | 0.25i | 0.79 |

The mesh's modes are spread as follows, per atom of the crystal. Each mode is divided among the elements by their shares of its kinetic energy.

| Frequency (THz) | All | Li | F | Na | Si | Ti |
| --- | --- | --- | --- | --- | --- | --- |
| 0.00 to 0.84 | 0.0056 | 0.0002 | 0.0035 | 0.0006 | 0.0004 | 0.0008 |
| 0.84 to 1.68 | 0.0305 | 0.0011 | 0.0199 | 0.0028 | 0.0019 | 0.0047 |
| 1.68 to 2.52 | 0.1466 | 0.0049 | 0.1015 | 0.0106 | 0.0100 | 0.0196 |
| 2.52 to 3.36 | 0.1588 | 0.0042 | 0.1184 | 0.0161 | 0.0088 | 0.0112 |
| 3.36 to 4.20 | 0.2660 | 0.0028 | 0.2132 | 0.0290 | 0.0080 | 0.0130 |
| 4.20 to 5.04 | 0.0887 | 0.0024 | 0.0555 | 0.0237 | 0.0024 | 0.0046 |
| 5.04 to 5.88 | 0.2431 | 0.0096 | 0.1007 | 0.1265 | 0.0020 | 0.0042 |
| 5.88 to 6.72 | 0.1750 | 0.0064 | 0.0854 | 0.0788 | 0.0009 | 0.0035 |
| 6.72 to 7.56 | 0.1211 | 0.0376 | 0.0492 | 0.0297 | 0.0015 | 0.0032 |
| 7.56 to 8.40 | 0.1767 | 0.0249 | 0.1386 | 0.0042 | 0.0005 | 0.0085 |
| 8.40 to 9.24 | 0.1551 | 0.0132 | 0.1324 | 0.0029 | 0.0001 | 0.0064 |
| 9.24 to 10.08 | 0.1271 | 0.0309 | 0.0883 | 0.0016 | 0.0010 | 0.0053 |
| 10.08 to 10.92 | 0.0883 | 0.0307 | 0.0497 | 0.0013 | 0.0010 | 0.0056 |
| 10.92 to 11.76 | 0.1057 | 0.0327 | 0.0673 | 0.0022 | 0.0008 | 0.0028 |
| 11.76 to 12.59 | 0.1699 | 0.0455 | 0.1226 | 0.0003 | 0.0009 | 0.0006 |
| 12.59 to 13.43 | 0.1078 | 0.0511 | 0.0550 | 0.0006 | 0.0005 | 0.0007 |
| 13.43 to 14.27 | 0.0251 | 0.0003 | 0.0209 | 0.0001 | 0.0037 | 0.0000 |
| 14.27 to 15.11 | 0.1478 | 0.0055 | 0.1312 | 0.0005 | 0.0100 | 0.0005 |
| 15.11 to 15.95 | 0.1748 | 0.0106 | 0.1552 | 0.0005 | 0.0075 | 0.0009 |
| 15.95 to 16.79 | 0.0413 | 0.0026 | 0.0364 | 0.0002 | 0.0019 | 0.0003 |
| 16.79 to 17.63 | 0.0100 | 0.0005 | 0.0056 | 0.0000 | 0.0000 | 0.0039 |
| 17.63 to 18.47 | 0.0546 | 0.0034 | 0.0297 | 0.0001 | 0.0002 | 0.0212 |
| 18.47 to 19.31 | 0.1019 | 0.0048 | 0.0761 | 0.0003 | 0.0006 | 0.0201 |
| 19.31 to 20.15 | 0.0365 | 0.0021 | 0.0191 | 0.0001 | 0.0012 | 0.0140 |
| 20.15 to 20.99 | 0.0733 | 0.0015 | 0.0625 | 0.0002 | 0.0008 | 0.0083 |
| 20.99 to 21.83 | 0.0015 | 0.0001 | 0.0008 | 0.0000 | 0.0001 | 0.0005 |
| 21.83 to 22.67 | 0.0540 | 0.0008 | 0.0207 | 0.0001 | 0.0320 | 0.0005 |
| 22.67 to 23.51 | 0.0527 | 0.0013 | 0.0192 | 0.0001 | 0.0314 | 0.0006 |
| 23.51 to 24.35 | 0.0328 | 0.0008 | 0.0116 | 0.0001 | 0.0197 | 0.0006 |
| 24.35 to 25.19 | 0.0272 | 0.0006 | 0.0094 | 0.0001 | 0.0167 | 0.0005 |

#### Heat capacity and entropy

With x = hν/kT, a mode adds k·x²eˣ/(eˣ − 1)² to the heat capacity, k[x/(eˣ − 1) − ln(1 − e⁻ˣ)] to the entropy, and hν/2 + kT ln(1 − e⁻ˣ) to the free energy. These are averaged over the mesh, and given per atom. The mean square frequency is 137.59 THz², which corresponds to a Debye temperature of (h/k)·√(5⟨ν²⟩/3) = 727 K.

| T (K) | Free energy (meV) | Energy (meV) | Entropy (k) | Cv (k) | Cv (J/(g K)) |
| --- | --- | --- | --- | --- | --- |
| 0 | 62.57 | 62.57 | 0.0000 | 0.0000 | 0.0000 |
| 30 | 62.53 | 62.67 | 0.0541 | 0.1478 | 0.0608 |
| 40 | 62.46 | 62.85 | 0.1133 | 0.2724 | 0.1120 |
| 50 | 62.33 | 63.14 | 0.1884 | 0.4065 | 0.1672 |
| 75 | 61.69 | 64.38 | 0.4167 | 0.7388 | 0.3039 |
| 100 | 60.52 | 66.31 | 0.6716 | 1.0418 | 0.4286 |
| 125 | 58.79 | 68.84 | 0.9334 | 1.3088 | 0.5384 |
| 150 | 56.50 | 71.92 | 1.1930 | 1.5402 | 0.6336 |
| 200 | 50.28 | 79.39 | 1.6891 | 1.9068 | 0.7844 |
| 250 | 42.00 | 88.20 | 2.1445 | 2.1691 | 0.8923 |
| 300 | 31.86 | 97.97 | 2.5574 | 2.3561 | 0.9693 |
| 350 | 20.02 | 108.43 | 2.9313 | 2.4909 | 1.0247 |
| 400 | 6.65 | 119.39 | 3.2707 | 2.5897 | 1.0654 |
| 450 | −8.12 | 130.71 | 3.5802 | 2.6636 | 1.0958 |
| 500 | −24.17 | 142.31 | 3.8638 | 2.7199 | 1.1189 |
| 600 | −59.69 | 166.11 | 4.3672 | 2.7980 | 1.1511 |
| 700 | −99.24 | 190.46 | 4.8025 | 2.8480 | 1.1716 |
| 800 | −142.31 | 215.15 | 5.1852 | 2.8816 | 1.1855 |
| 900 | −188.48 | 240.09 | 5.5260 | 2.9053 | 1.1952 |
| 1000 | −237.45 | 265.21 | 5.8331 | 2.9226 | 1.2023 |

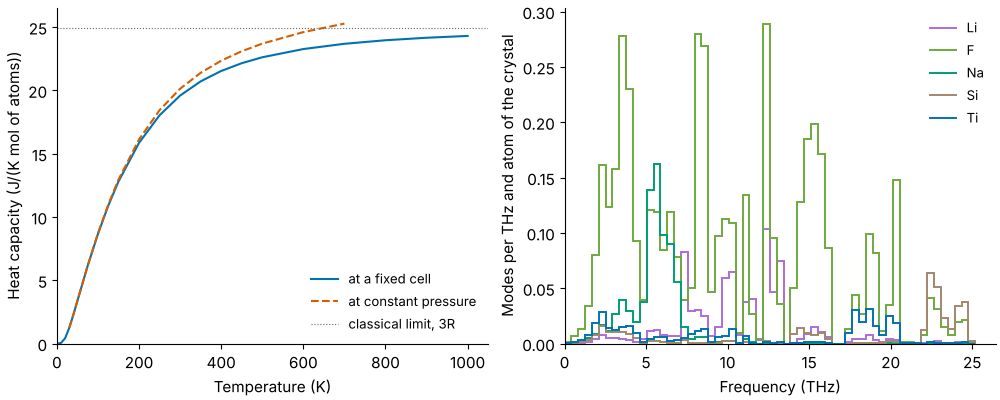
The lattice's heat capacity in S35 (left), and the density of the phonons from which it comes, divided among the elements by their shares of each mode's kinetic energy (right). The curve at constant pressure ends before the strain from warming passes 1.7% in the mean or 3% in one direction.

#### Stiffness

The cell was strained by ±0.6% in each of the six Voigt directions, with shears as engineering strains, and its atoms were relaxed each time. x, y and z are the Cartesian axes in which the conventional cell's unit vectors are a = (1.000, 0.000, 0.000), b = (−0.500, 0.866, 0.000), c = (0.000, 0.000, 1.000). Stresses are in GPa, and positive in tension.

| Strain | xx | yy | zz | yz | xz | xy | Energy (meV/atom) | Largest shift (Å) |
| --- | --- | --- | --- | --- | --- | --- | --- | --- |
| +xx | 0.504 | 0.191 | 0.135 | 0.000 | −0.040 | 0.000 | 0.113 | 0.008 |
| −xx | −0.525 | −0.199 | −0.143 | 0.000 | 0.045 | 0.000 | 0.116 | 0.008 |
| +yy | 0.191 | 0.504 | 0.135 | 0.000 | 0.041 | 0.000 | 0.113 | 0.010 |
| −yy | −0.200 | −0.525 | −0.143 | 0.000 | −0.044 | 0.000 | 0.116 | 0.010 |
| +zz | 0.135 | 0.135 | 0.301 | 0.000 | 0.000 | 0.000 | 0.069 | 0.005 |
| −zz | −0.143 | −0.143 | −0.313 | 0.000 | 0.000 | 0.000 | 0.071 | 0.005 |
| +yz | −0.001 | −0.002 | −0.003 | 0.135 | −0.001 | 0.042 | 0.033 | 0.006 |
| −yz | −0.001 | −0.002 | −0.003 | −0.135 | −0.002 | −0.042 | 0.033 | 0.006 |
| +xz | −0.045 | 0.041 | −0.003 | 0.000 | 0.137 | 0.000 | 0.033 | 0.006 |
| −xz | 0.040 | −0.043 | −0.003 | 0.000 | −0.134 | 0.000 | 0.032 | 0.006 |
| +xy | −0.001 | −0.001 | −0.001 | 0.042 | 0.000 | 0.160 | 0.038 | 0.008 |
| −xy | −0.001 | −0.001 | −0.001 | −0.042 | 0.000 | −0.160 | 0.038 | 0.008 |

Each column of the stiffness is the difference between two such stresses over 0.012. So C₁₁ = (0.504 − (−0.525))/0.012 = 85.7 GPa. Making the matrix symmetric and giving it the relaxed structure's symmetry changes no entry by more than 0.1 GPa.

| C (GPa) | xx | yy | zz | yz | xz | xy |
| --- | --- | --- | --- | --- | --- | --- |
| xx | 85.7 | 32.5 | 23.2 | 0.0 | −7.0 | 0.0 |
| yy | 32.5 | 85.7 | 23.2 | 0.0 | 7.0 | 0.0 |
| zz | 23.2 | 23.2 | 51.1 | 0.0 | 0.0 | 0.0 |
| yz | 0.0 | 0.0 | 0.0 | 22.5 | 0.0 | 7.0 |
| xz | −7.0 | 7.0 | 0.0 | 0.0 | 22.5 | 0.0 |
| xy | 0.0 | 0.0 | 0.0 | 7.0 | 0.0 | 26.6 |

Its least eigenvalue is 17.2 GPa, so it resists every strain. Its inverse is the compliance S, and one over the sum of S's upper left nine entries is the static bulk modulus under even pressure, 38.9 GPa.

#### Grüneisen parameters

The force constants were calculated again in each of the twelve strained cells. A mode with eigenvector e and angular frequency ω then has γᵢ = −⟨e|∂D/∂εᵢ|e⟩/(2ω²) = −∂ln ω/∂εᵢ, where D is the dynamical matrix, and its volume parameter is the mean of γ along x, y and z. The optical modes at Γ are these. Each tensor is given the relaxed structure's symmetry, since a supercell can have less. Modes within 0.005 THz share their mean. No separate long-range electric term is added to the phonons, so the splitting of longitudinal from transverse optical modes is missing at Γ and rough near it.

| Mode | THz | Mostly | γ xx | γ yy | γ zz | γ volume |
| --- | --- | --- | --- | --- | --- | --- |
| 4 | 1.31 | F 65% | 2.15 | 2.15 | 3.73 | 2.68 |
| 5 | 1.31 | F 65% | 2.15 | 2.15 | 3.73 | 2.68 |
| 6 | 1.39 | F 69% | 2.06 | 2.06 | 3.96 | 2.69 |
| 7 | 1.39 | F 69% | 2.06 | 2.06 | 3.96 | 2.69 |
| 8 | 1.96 | F 62% | 1.21 | 1.21 | 3.73 | 2.05 |
| 9 | 2.01 | F 74% | 1.94 | 1.94 | 4.07 | 2.65 |
| 10 | 2.01 | F 74% | 1.94 | 1.94 | 4.07 | 2.65 |
| 11 | 2.02 | F 72% | 1.85 | 1.85 | 2.48 | 2.06 |
| 12 | 2.81 | F 74% | 1.25 | 1.25 | 2.85 | 1.78 |
| 13 | 3.63 | F 89% | 2.07 | 2.07 | 0.13 | 1.42 |
| 14 | 3.63 | F 89% | 2.07 | 2.07 | 0.13 | 1.42 |
| 15 | 3.74 | F 91% | 2.20 | 2.20 | 0.74 | 1.72 |
| 16 | 3.74 | F 91% | 2.20 | 2.20 | 0.74 | 1.72 |
| 17 | 3.79 | F 78% | 1.14 | 1.14 | −0.71 | 0.52 |
| 18 | 3.97 | F 95% | 1.09 | 1.09 | 0.61 | 0.93 |
| 19 | 3.97 | F 95% | 1.09 | 1.09 | 0.61 | 0.93 |
| 20 | 4.08 | F 97% | 1.41 | 1.41 | 0.86 | 1.22 |
| 21 | 4.09 | F 97% | 1.41 | 1.41 | 0.86 | 1.22 |
| 22 | 4.20 | F 89% | 2.10 | 2.10 | 0.49 | 1.57 |
| 23 | 4.84 | F 80% | 1.14 | 1.14 | 0.13 | 0.81 |
| 24 | 5.04 | Na 69% | 1.84 | 1.84 | 2.91 | 2.19 |
| 25 | 5.04 | Na 69% | 1.84 | 1.84 | 2.91 | 2.19 |
| 26 | 5.07 | Na 57% | 1.53 | 1.53 | 2.23 | 1.76 |
| 27 | 5.07 | Na 57% | 1.53 | 1.53 | 2.23 | 1.76 |
| 28 | 5.13 | F 88% | 1.99 | 1.99 | 1.37 | 1.78 |
| 29 | 5.38 | Na 65% | 1.91 | 1.91 | 2.68 | 2.16 |
| 30 | 5.38 | Na 65% | 1.91 | 1.91 | 2.68 | 2.16 |
| 31 | 5.47 | Na 82% | 2.25 | 2.25 | 3.75 | 2.75 |
| 32 | 5.47 | Na 82% | 2.25 | 2.25 | 3.75 | 2.75 |
| 33 | 5.75 | Li 47% | 1.75 | 1.75 | 0.66 | 1.39 |
| 34 | 5.97 | Li 52% | 1.93 | 1.93 | 0.41 | 1.42 |
| 35 | 6.24 | F 66% | 2.36 | 2.36 | 2.22 | 2.31 |
| 36 | 6.24 | F 66% | 2.36 | 2.36 | 2.22 | 2.31 |
| 37 | 6.28 | F 62% | 2.40 | 2.40 | 2.45 | 2.42 |
| 38 | 6.28 | F 62% | 2.40 | 2.40 | 2.45 | 2.42 |
| 39 | 6.53 | Na 52% | 0.98 | 0.98 | 0.42 | 0.80 |
| 40 | 6.71 | F 87% | 0.84 | 0.84 | 0.47 | 0.71 |
| 41 | 6.97 | Na 51% | 2.63 | 2.63 | 2.11 | 2.46 |
| 42 | 6.98 | F 58% | 2.63 | 2.63 | 2.11 | 2.46 |
| 43 | 7.12 | Na 46% | 2.07 | 2.07 | 1.35 | 1.83 |
| 44 | 7.41 | Li 82% | 2.22 | 2.22 | 0.12 | 1.52 |
| 45 | 7.48 | Na 76% | 2.33 | 2.33 | 1.97 | 2.21 |
| 46 | 7.75 | Li 56% | 2.29 | 2.29 | 0.49 | 1.69 |
| 47 | 8.04 | F 98% | 0.93 | 0.93 | 0.22 | 0.69 |
| 48 | 8.05 | F 98% | 0.93 | 0.93 | 0.22 | 0.69 |
| 49 | 8.06 | F 98% | 0.90 | 0.90 | 0.23 | 0.68 |
| 50 | 8.06 | F 98% | 0.90 | 0.90 | 0.23 | 0.68 |
| 51 | 8.49 | F 82% | 0.30 | 0.30 | 0.22 | 0.27 |
| 52 | 8.49 | F 82% | 0.30 | 0.30 | 0.22 | 0.27 |
| 53 | 8.50 | F 82% | 0.32 | 0.32 | 0.25 | 0.30 |
| 54 | 8.50 | F 82% | 0.32 | 0.32 | 0.25 | 0.30 |
| 55 | 8.96 | F 99% | 0.41 | 0.41 | 0.54 | 0.46 |
| 56 | 8.97 | F 98% | 0.43 | 0.43 | 0.60 | 0.49 |
| 57 | 9.95 | F 65% | 2.21 | 2.21 | 0.26 | 1.56 |
| 58 | 10.07 | F 70% | 2.10 | 2.10 | 0.27 | 1.49 |
| 59 | 10.26 | F 83% | 1.03 | 1.03 | 0.84 | 0.97 |
| 60 | 10.26 | F 83% | 1.03 | 1.03 | 0.84 | 0.97 |
| 61 | 10.26 | F 83% | 1.03 | 1.03 | 0.84 | 0.97 |
| 62 | 10.26 | F 83% | 1.03 | 1.03 | 0.84 | 0.97 |
| 63 | 10.54 | Li 86% | 3.38 | 3.38 | 0.41 | 2.39 |
| 64 | 10.54 | Li 86% | 3.38 | 3.38 | 0.41 | 2.39 |
| 65 | 10.54 | Li 86% | 3.38 | 3.38 | 0.41 | 2.39 |
| 66 | 10.54 | Li 86% | 3.38 | 3.38 | 0.41 | 2.39 |
| 67 | 10.65 | F 95% | 1.02 | 1.02 | 0.57 | 0.87 |
| 68 | 10.65 | F 95% | 1.02 | 1.02 | 0.56 | 0.87 |
| 69 | 12.30 | F 87% | 0.54 | 0.54 | 0.23 | 0.44 |
| 70 | 12.31 | F 88% | 0.54 | 0.54 | 0.23 | 0.44 |
| 71 | 12.31 | F 98% | 0.54 | 0.54 | 0.23 | 0.44 |
| 72 | 12.31 | F 98% | 0.54 | 0.54 | 0.23 | 0.44 |
| 73 | 12.35 | Li 80% | 2.13 | 2.13 | 0.47 | 1.58 |
| 74 | 12.35 | Li 79% | 2.13 | 2.13 | 0.47 | 1.58 |
| 75 | 12.36 | Li 68% | 1.88 | 1.88 | 0.45 | 1.40 |
| 76 | 12.36 | Li 69% | 1.88 | 1.88 | 0.45 | 1.40 |
| 77 | 12.87 | F 99% | 0.66 | 0.66 | 0.20 | 0.51 |
| 78 | 12.88 | F 99% | 0.65 | 0.65 | 0.22 | 0.51 |
| 79 | 14.35 | F 84% | 0.57 | 0.57 | −0.04 | 0.36 |
| 80 | 14.58 | F 88% | 0.60 | 0.60 | −0.01 | 0.40 |
| 81 | 14.80 | F 87% | 0.42 | 0.42 | 0.27 | 0.37 |
| 82 | 14.80 | F 87% | 0.42 | 0.42 | 0.27 | 0.37 |
| 83 | 14.82 | F 86% | 0.39 | 0.39 | 0.27 | 0.35 |
| 84 | 14.83 | F 86% | 0.39 | 0.39 | 0.27 | 0.35 |
| 85 | 14.89 | F 93% | 0.52 | 0.52 | 0.39 | 0.48 |
| 86 | 14.89 | F 93% | 0.52 | 0.52 | 0.39 | 0.48 |
| 87 | 14.91 | F 92% | 0.50 | 0.50 | 0.38 | 0.46 |
| 88 | 14.91 | F 92% | 0.50 | 0.50 | 0.38 | 0.46 |
| 89 | 15.33 | F 86% | 0.34 | 0.34 | 0.47 | 0.38 |
| 90 | 15.33 | F 86% | 0.34 | 0.34 | 0.47 | 0.38 |
| 91 | 15.35 | F 86% | 0.34 | 0.34 | 0.49 | 0.39 |
| 92 | 15.35 | F 86% | 0.34 | 0.34 | 0.49 | 0.39 |
| 93 | 17.40 | F 54% | 0.43 | 0.43 | 0.40 | 0.42 |
| 94 | 17.40 | F 54% | 0.43 | 0.43 | 0.40 | 0.42 |
| 95 | 17.40 | F 54% | 0.43 | 0.43 | 0.40 | 0.42 |
| 96 | 17.40 | F 54% | 0.43 | 0.43 | 0.40 | 0.42 |
| 97 | 18.81 | F 100% | 0.38 | 0.38 | 0.33 | 0.36 |
| 98 | 18.90 | F 100% | 0.36 | 0.36 | 0.26 | 0.33 |
| 99 | 19.73 | F 50% | 0.61 | 0.61 | −0.08 | 0.38 |
| 100 | 20.18 | F 100% | 0.32 | 0.32 | 0.28 | 0.30 |
| 101 | 20.19 | F 100% | 0.32 | 0.32 | 0.28 | 0.30 |
| 102 | 22.09 | F 50% | 0.56 | 0.56 | 0.11 | 0.41 |
| 103 | 22.11 | Si 59% | 0.28 | 0.28 | 0.28 | 0.28 |
| 104 | 22.12 | Si 59% | 0.28 | 0.28 | 0.28 | 0.28 |
| 105 | 22.12 | Si 59% | 0.28 | 0.28 | 0.28 | 0.28 |
| 106 | 22.12 | Si 59% | 0.28 | 0.28 | 0.28 | 0.28 |
| 107 | 24.52 | Si 52% | 0.43 | 0.43 | 0.06 | 0.30 |
| 108 | 25.34 | Si 61% | 0.41 | 0.41 | 0.12 | 0.32 |

Over the whole mesh, with the branches numbered by frequency at each wave vector:

| Branch | Range (THz) | Mean γ | Its standard deviation | Heat capacity at 300 K (k) | Mostly |
| --- | --- | --- | --- | --- | --- |
| 1 | 0.42i to 2.40 | 0.52 | 0.79 | 0.966 | F 66% |
| 2 | 0.44 to 2.50 | 0.70 | 0.63 | 0.993 | F 67% |
| 3 | 0.68 to 2.58 | 0.68 | 0.68 | 0.991 | F 67% |
| 4 | 0.91 to 2.63 | 0.70 | 0.57 | 0.990 | F 67% |
| 5 | 1.10 to 2.70 | 0.74 | 0.52 | 0.989 | F 71% |
| 6 | 1.55 to 2.79 | 0.83 | 0.52 | 0.988 | F 70% |
| 7 | 1.61 to 2.86 | 1.01 | 0.55 | 0.987 | F 75% |
| 8 | 1.70 to 2.89 | 1.11 | 0.53 | 0.986 | F 76% |
| 9 | 1.94 to 3.20 | 1.03 | 0.50 | 0.983 | F 73% |
| 10 | 2.01 to 3.26 | 1.08 | 0.48 | 0.981 | F 75% |
| 11 | 2.32 to 3.30 | 1.20 | 0.38 | 0.980 | F 73% |
| 12 | 2.60 to 3.42 | 1.31 | 0.29 | 0.979 | F 73% |
| 13 | 3.19 to 3.63 | 1.26 | 0.18 | 0.975 | F 78% |
| 14 | 3.25 to 3.65 | 1.34 | 0.20 | 0.974 | F 83% |
| 15 | 3.31 to 3.73 | 1.33 | 0.15 | 0.974 | F 85% |
| 16 | 3.35 to 3.78 | 1.35 | 0.20 | 0.972 | F 80% |
| 17 | 3.45 to 3.89 | 1.34 | 0.16 | 0.971 | F 73% |
| 18 | 3.53 to 4.01 | 1.38 | 0.16 | 0.970 | F 76% |
| 19 | 3.61 to 4.06 | 1.27 | 0.16 | 0.969 | F 81% |
| 20 | 3.73 to 4.10 | 1.39 | 0.18 | 0.967 | F 83% |
| 21 | 3.84 to 4.17 | 1.44 | 0.25 | 0.966 | F 84% |
| 22 | 3.86 to 4.34 | 1.75 | 0.29 | 0.964 | F 77% |
| 23 | 4.03 to 4.85 | 1.85 | 0.19 | 0.961 | F 71% |
| 24 | 4.13 to 4.93 | 2.01 | 0.23 | 0.959 | F 73% |
| 25 | 4.64 to 5.16 | 1.53 | 0.20 | 0.949 | Na 50% |
| 26 | 4.75 to 5.19 | 1.52 | 0.36 | 0.947 | F 48% |
| 27 | 4.95 to 5.32 | 1.70 | 0.32 | 0.945 | Na 47% |
| 28 | 5.12 to 5.41 | 1.77 | 0.30 | 0.943 | Na 47% |
| 29 | 5.29 to 5.50 | 1.99 | 0.27 | 0.940 | Na 56% |
| 30 | 5.39 to 5.59 | 2.10 | 0.26 | 0.938 | Na 60% |
| 31 | 5.45 to 5.67 | 2.10 | 0.27 | 0.936 | Na 59% |
| 32 | 5.49 to 5.77 | 2.12 | 0.33 | 0.935 | Na 55% |
| 33 | 5.68 to 5.84 | 2.12 | 0.19 | 0.932 | Na 49% |
| 34 | 5.78 to 5.98 | 2.26 | 0.23 | 0.930 | Na 49% |
| 35 | 5.89 to 6.22 | 2.37 | 0.25 | 0.928 | Na 50% |
| 36 | 5.93 to 6.23 | 2.62 | 0.33 | 0.926 | Na 51% |
| 37 | 6.13 to 6.55 | 2.61 | 0.31 | 0.919 | F 48% |
| 38 | 6.22 to 6.64 | 2.47 | 0.38 | 0.917 | F 51% |
| 39 | 6.30 to 6.68 | 2.12 | 0.40 | 0.916 | F 57% |
| 40 | 6.38 to 6.77 | 2.23 | 0.42 | 0.914 | F 52% |
| 41 | 6.69 to 6.97 | 2.23 | 0.26 | 0.908 | F 60% |
| 42 | 6.74 to 7.05 | 2.44 | 0.15 | 0.906 | F 55% |
| 43 | 6.98 to 7.53 | 1.49 | 0.29 | 0.893 | Li 50% |
| 44 | 7.03 to 7.60 | 1.55 | 0.37 | 0.891 | Li 47% |
| 45 | 7.34 to 8.03 | 1.00 | 0.38 | 0.883 | F 47% |
| 46 | 7.46 to 8.05 | 1.00 | 0.35 | 0.881 | F 47% |
| 47 | 8.05 to 8.31 | 0.84 | 0.23 | 0.869 | F 81% |
| 48 | 8.06 to 8.35 | 0.88 | 0.23 | 0.868 | F 82% |
| 49 | 8.07 to 8.39 | 0.79 | 0.08 | 0.865 | F 91% |
| 50 | 8.07 to 8.42 | 0.85 | 0.11 | 0.865 | F 89% |
| 51 | 8.25 to 8.48 | 0.96 | 0.29 | 0.863 | F 83% |
| 52 | 8.28 to 8.52 | 1.01 | 0.32 | 0.862 | F 82% |
| 53 | 8.43 to 8.71 | 0.57 | 0.33 | 0.857 | F 86% |
| 54 | 8.46 to 8.72 | 0.55 | 0.29 | 0.856 | F 86% |
| 55 | 8.60 to 8.95 | 0.70 | 0.36 | 0.852 | F 89% |
| 56 | 8.63 to 8.96 | 0.73 | 0.40 | 0.852 | F 89% |
| 57 | 9.00 to 9.95 | 1.17 | 0.16 | 0.829 | F 75% |
| 58 | 9.03 to 10.03 | 1.11 | 0.16 | 0.828 | F 77% |
| 59 | 9.45 to 10.23 | 0.86 | 0.18 | 0.820 | F 85% |
| 60 | 9.50 to 10.24 | 0.90 | 0.20 | 0.820 | F 83% |
| 61 | 9.67 to 10.25 | 1.78 | 0.45 | 0.810 | Li 54% |
| 62 | 9.68 to 10.27 | 1.75 | 0.47 | 0.809 | Li 52% |
| 63 | 9.95 to 10.53 | 1.47 | 0.50 | 0.804 | F 60% |
| 64 | 9.97 to 10.54 | 1.49 | 0.46 | 0.803 | F 58% |
| 65 | 10.59 to 11.20 | 0.92 | 0.16 | 0.774 | F 78% |
| 66 | 10.61 to 11.22 | 0.91 | 0.19 | 0.773 | F 78% |
| 67 | 10.70 to 11.46 | 1.17 | 0.33 | 0.767 | F 49% |
| 68 | 10.72 to 11.48 | 1.16 | 0.31 | 0.766 | F 50% |
| 69 | 12.14 to 12.34 | 0.94 | 0.40 | 0.733 | F 67% |
| 70 | 12.16 to 12.36 | 0.92 | 0.39 | 0.733 | F 68% |
| 71 | 12.23 to 12.42 | 0.93 | 0.45 | 0.730 | F 64% |
| 72 | 12.23 to 12.43 | 0.94 | 0.44 | 0.730 | F 62% |
| 73 | 12.35 to 12.54 | 0.66 | 0.20 | 0.725 | F 87% |
| 74 | 12.36 to 12.58 | 0.66 | 0.21 | 0.724 | F 87% |
| 75 | 12.40 to 12.95 | 0.97 | 0.27 | 0.715 | F 65% |
| 76 | 12.41 to 13.01 | 0.96 | 0.26 | 0.714 | F 68% |
| 77 | 12.76 to 13.24 | 1.37 | 0.24 | 0.702 | Li 65% |
| 78 | 12.82 to 13.37 | 1.31 | 0.19 | 0.697 | Li 60% |
| 79 | 14.19 to 14.38 | 0.29 | 0.04 | 0.661 | F 83% |
| 80 | 14.28 to 14.54 | 0.32 | 0.03 | 0.658 | F 84% |
| 81 | 14.45 to 14.87 | 0.36 | 0.01 | 0.645 | F 90% |
| 82 | 14.47 to 14.88 | 0.36 | 0.01 | 0.644 | F 90% |
| 83 | 14.79 to 15.15 | 0.37 | 0.01 | 0.633 | F 90% |
| 84 | 14.83 to 15.25 | 0.37 | 0.03 | 0.630 | F 90% |
| 85 | 14.89 to 15.47 | 0.49 | 0.03 | 0.625 | F 91% |
| 86 | 14.90 to 15.56 | 0.47 | 0.03 | 0.623 | F 91% |
| 87 | 14.91 to 15.59 | 0.48 | 0.04 | 0.618 | F 87% |
| 88 | 14.93 to 15.65 | 0.50 | 0.04 | 0.615 | F 88% |
| 89 | 15.35 to 15.97 | 0.44 | 0.02 | 0.605 | F 89% |
| 90 | 15.36 to 16.03 | 0.45 | 0.02 | 0.602 | F 89% |
| 91 | 15.38 to 16.25 | 0.45 | 0.02 | 0.596 | F 87% |
| 92 | 15.39 to 16.33 | 0.46 | 0.02 | 0.594 | F 88% |
| 93 | 17.41 to 18.25 | 0.40 | 0.01 | 0.528 | F 55% |
| 94 | 17.43 to 18.31 | 0.40 | 0.01 | 0.526 | F 55% |
| 95 | 17.46 to 18.89 | 0.39 | 0.02 | 0.503 | F 61% |
| 96 | 17.47 to 18.90 | 0.39 | 0.02 | 0.501 | F 65% |
| 97 | 18.80 to 19.20 | 0.36 | 0.01 | 0.491 | F 85% |
| 98 | 18.84 to 19.36 | 0.36 | 0.01 | 0.488 | F 80% |
| 99 | 19.30 to 20.27 | 0.35 | 0.02 | 0.457 | F 55% |
| 100 | 19.57 to 20.31 | 0.34 | 0.02 | 0.451 | F 69% |
| 101 | 20.18 to 20.34 | 0.31 | 0.01 | 0.446 | F 94% |
| 102 | 20.22 to 21.59 | 0.33 | 0.02 | 0.441 | F 79% |
| 103 | 22.13 to 22.67 | 0.28 | 0.00 | 0.378 | Si 60% |
| 104 | 22.13 to 22.77 | 0.28 | 0.00 | 0.376 | Si 59% |
| 105 | 22.19 to 23.60 | 0.28 | 0.00 | 0.360 | Si 60% |
| 106 | 22.28 to 23.85 | 0.28 | 0.01 | 0.357 | Si 59% |
| 107 | 23.67 to 24.61 | 0.28 | 0.01 | 0.325 | Si 61% |
| 108 | 23.86 to 25.19 | 0.29 | 0.01 | 0.320 | Si 61% |

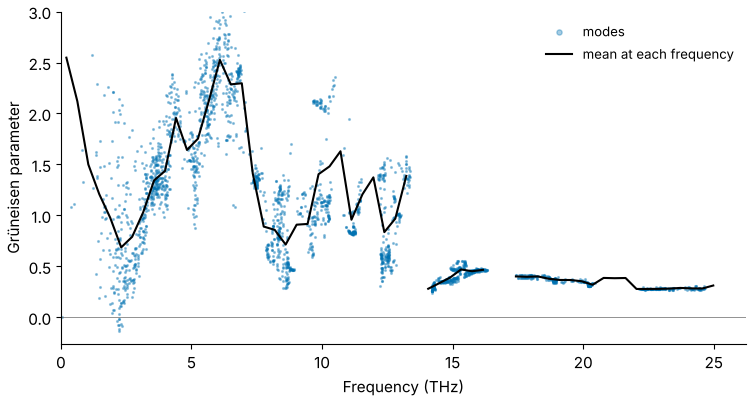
The volume Grüneisen parameters of 2,500 modes of S35 picked at random from the mesh, of which 6 lie outside the plot. A positive one softens as the crystal swells. Modes with a negative one hold 0.5% of the heat capacity at 300 K.

#### Expansion to first order

Warming at a fixed cell builds up a thermal pressure, positive in compression, whose slope with temperature is Σ c·γᵢ/V over the modes, where c is a mode's heat capacity. Letting the cell yield turns that into α = S·Σ c·γ/V. At 300 K, Cv = 2.3561 k per atom and V = 11.533 Å³ per atom, so Cv/V = 2.8205 MPa/K.

| Direction | γ, weighted by heat capacity | Thermal pressure's slope (MPa/K) | α (10⁻⁶/K) |
| --- | --- | --- | --- |
| xx | 1.322 | 3.730 | 26.95 |
| yy | 1.322 | 3.730 | 26.95 |
| zz | 0.869 | 2.451 | 23.53 |
| yz | 0.000 | 0.000 | 0.00 |
| xz | 0.000 | 0.000 | 0.00 |
| xy | 0.000 | 0.000 | 0.00 |

The first three add up to a volume coefficient of 77.4×10⁻⁶/K, and the shears are engineering strains. The tensor's principal values are 23.5, 26.9, 26.9×10⁻⁶/K. Zero-point motion alone swells the static cell by 1.63% in volume. The heat capacity at constant pressure adds T·V·α·C·α, which is 0.0648 k per atom at 300 K.

| T (K) | γ = αBV/Cv | α along a (10⁻⁶/K) | along b | along c | α volume | Volume over the static one (%) | Cp (J/(K mol of atoms)) |
| --- | --- | --- | --- | --- | --- | --- | --- |
| 30 | 1.079 | 1.14 | 1.14 | 2.63 | 4.91 | 1.632 | 1.229 |
| 40 | 1.124 | 2.56 | 2.56 | 4.31 | 9.42 | 1.639 | 2.266 |
| 50 | 1.189 | 4.26 | 4.26 | 6.35 | 14.87 | 1.651 | 3.383 |
| 75 | 1.278 | 8.73 | 8.73 | 11.61 | 29.07 | 1.706 | 6.161 |
| 100 | 1.281 | 12.78 | 12.78 | 15.50 | 41.07 | 1.795 | 8.710 |
| 125 | 1.251 | 16.18 | 16.18 | 18.03 | 50.38 | 1.909 | 10.974 |
| 150 | 1.213 | 18.91 | 18.91 | 19.70 | 57.52 | 2.045 | 12.951 |
| 200 | 1.147 | 22.82 | 22.82 | 21.69 | 67.34 | 2.359 | 16.122 |
| 250 | 1.100 | 25.31 | 25.31 | 22.82 | 73.44 | 2.712 | 18.437 |
| 300 | 1.068 | 26.95 | 26.95 | 23.53 | 77.42 | 3.090 | 20.129 |
| 350 | 1.045 | 28.06 | 28.06 | 24.00 | 80.13 | 3.484 | 21.386 |
| 400 | 1.029 | 28.84 | 28.84 | 24.34 | 82.03 | 3.890 | 22.343 |
| 450 | 1.017 | 29.41 | 29.41 | 24.59 | 83.41 | 4.304 | 23.091 |
| 500 | 1.009 | 29.84 | 29.84 | 24.77 | 84.44 | 4.723 | 23.692 |
| 600 | 0.997 | 30.41 | 30.41 | 25.02 | 85.84 | 5.575 | 24.602 |
| 700 | 0.989 | 30.77 | 30.77 | 25.17 | 86.72 | 6.438 | 25.274 |

Under 30 K the mesh is too coarse for the few modes that count. By 800 K the strain from warming has passed 1.7% in the mean or 3% in one direction, and a theory of first order gives no value.

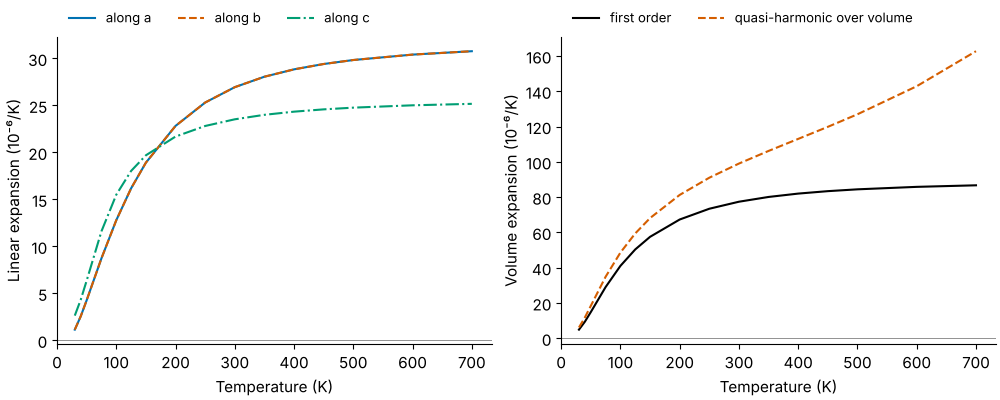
The coefficients of thermal expansion of S35, along the conventional cell's axes to first order (left) and of its volume (right). The first-order curves end before the strain from warming passes 1.7% in the mean or 3% in one direction. The quasi-harmonic curve ends where its least free energy leaves the volumes in the fit, or at 1,000 K.

#### The quasi-harmonic approximation over volume

At each of these volumes the cell's shape and the atoms were relaxed in the static potential, and the phonons were calculated again. Energies are in meV per atom, the static one being measured from the static minimum.

| Change (%) | Volume (Å³/atom) | Static energy | Static pressure (GPa) | Lowest mode (THz) | Mean (THz) | Phonons' free energy at 0 K | 300 K | 600 K | 900 K | In the fit |
| --- | --- | --- | --- | --- | --- | --- | --- | --- | --- | --- |
| −3.5 | 11.130 | 1.86 | 1.536 | 0.41i | 10.358 | 64.26 | 34.93 | −54.19 | −180.43 | yes |
| −2.0 | 11.303 | 0.59 | 0.833 | 0.42i | 10.238 | 63.51 | 33.61 | −56.55 | −183.88 | yes |
| −1.0 | 11.418 | 0.14 | 0.402 | 0.41i | 10.160 | 63.03 | 32.73 | −58.12 | −186.18 | yes |
| 0.0 | 11.533 | 0.00 | 0.000 | 0.42i | 10.086 | 62.57 | 31.86 | −59.69 | −188.48 | yes |
| 1.0 | 11.649 | 0.14 | −0.376 | 0.41i | 10.014 | 62.12 | 31.00 | −61.24 | −190.77 | yes |
| 2.0 | 11.764 | 0.54 | −0.727 | 0.42i | 9.942 | 61.68 | 30.12 | −62.83 | −193.11 | yes |
| 3.5 | 11.937 | 1.58 | −1.209 | 0.42i | 9.839 | 61.04 | 28.81 | −65.23 | −196.64 | yes |
| 5.0 | 12.110 | 3.13 | −1.640 | 0.42i | 9.737 | 60.40 | 27.48 | −67.68 | −200.24 | yes |
| 7.0 | 12.341 | 5.86 | −2.144 | 0.41i | 9.613 | 59.64 | 25.78 | −70.82 | −204.88 | yes |
| 9.5 | 12.629 | 10.22 | −2.683 | 0.42i | 9.469 | 58.74 | 23.67 | −74.76 | −210.71 | yes |

Modes that are imaginary or under 0.1 THz are left out of the sums, and take their entropy with them. So the fit uses the longest run of volumes round the static one in which a real lowest mode keeps a third of its frequency, the share that is left out changes by under 0.05%, the cell relaxed, and the results lie on smooth curves.

The static energy is fitted by a third-order Birch–Murnaghan curve, which gives the calculated pressures within 0.01 GPa, and the phonons' free energy by a parabola, which misses it at 300 K by at most 0.031 meV per atom. Their sum F is least at the equilibrium volume. There B = V·∂²F/∂V², α = (∂s/∂V)/B with s the entropy, and Cp = Cv + T·V·B·α².

| T (K) | Volume (Å³/atom) | B (GPa) | α volume (10⁻⁶/K) | The same to first order | Cp (J/(K mol of atoms)) |
| --- | --- | --- | --- | --- | --- |
| 0 | 11.7254 | 36.9 | 0.0 | 0.0 | 0.000 |
| 50 | 11.7287 | 36.7 | 18.4 | 14.9 | 3.525 |
| 75 | 11.7366 | 36.4 | 34.9 | 29.1 | 6.366 |
| 100 | 11.7490 | 36.0 | 48.6 | 41.1 | 8.940 |
| 125 | 11.7647 | 35.6 | 59.5 | 50.4 | 11.213 |
| 150 | 11.7838 | 35.1 | 68.2 | 57.5 | 13.196 |
| 200 | 11.8281 | 34.0 | 81.3 | 67.3 | 16.377 |
| 250 | 11.8790 | 32.9 | 91.0 | 73.4 | 18.710 |
| 300 | 11.9356 | 31.8 | 99.0 | 77.4 | 20.434 |
| 350 | 11.9971 | 30.7 | 106.2 | 80.1 | 21.742 |
| 400 | 12.0631 | 29.5 | 113.0 | 82.0 | 22.771 |
| 450 | 12.1335 | 28.3 | 119.9 | 83.4 | 23.615 |
| 500 | 12.2089 | 27.0 | 127.0 | 84.4 | 24.340 |
| 600 | 12.3742 | 24.5 | 142.9 | 85.8 | 25.604 |
| 700 | 12.5642 | 21.8 | 162.7 | 86.7 | 26.828 |

By 800 K the least free energy has left the volumes in the fit, and no value is given.

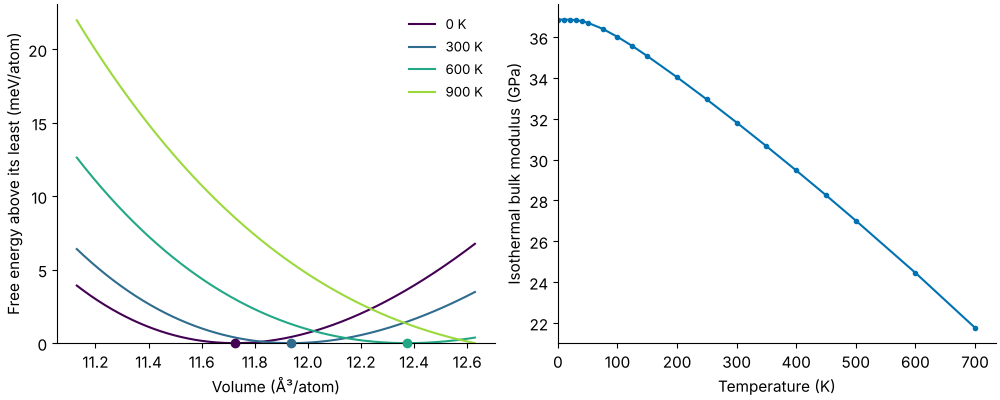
The fitted quasi-harmonic free energy of S35 against volume, each curve measured from its own lowest value, with a dot on each minimum that lies inside the range (left). The bulk modulus is the curvature at the minimum (right).

#### Error bars

The first-order calculation was repeated with a supercell of 324 atoms, a mesh of 10×10×2 and strains of ±1.0%. Its lowest mode is 0.03 THz. At 300 K the two runs give the following.

| Run | α along a (10⁻⁶/K) | along b | along c | α volume | γ = αBV/Cv | Static B (GPa) | Cp (J/(K mol of atoms)) | Entropy (J/(K mol of atoms)) |
| --- | --- | --- | --- | --- | --- | --- | --- | --- |
| Main | 26.95 | 26.95 | 23.53 | 77.42 | 1.07 | 38.89 | 20.13 | 21.26 |
| Repeated | 26.85 | 26.85 | 24.21 | 77.91 | 1.07 | 38.90 | 20.14 | 21.24 |

The fit over volume was repeated without an outer volume.

| Fit | B (GPa) | α volume (10⁻⁶/K) |
| --- | --- | --- |
| All volumes | 31.82 | 99.05 |
| Without the smallest | 31.86 | 99.01 |
| Without the largest | 31.62 | 100.28 |

| Value | Source | Arithmetic | Change |
| --- | --- | --- | --- |
| Volume expansion, first order (10⁻⁶/K) | supercell, mesh and strain | 77.91 − 77.42 | 0.49 |
| Volume expansion, first order (10⁻⁶/K) | the two theories | 99.05 − 77.42 | 21.63 |
| Volume expansion, quasi-harmonic over volume (10⁻⁶/K) | the two theories | 77.42 − 99.05 | −21.63 |
| Volume expansion, quasi-harmonic over volume (10⁻⁶/K) | the fit's range | 100.28 − 99.05 | 1.23 |
| Grüneisen parameter, αBV/Cv | supercell, mesh and strain | 1.07 − 1.07 | 0.00 |
| Grüneisen parameter, αBV/Cv | the two theories | 21.63 × 0.0138, which is BV/Cv in 10⁶ K | 0.30 |
| Cp (J/(K mol of atoms)) | supercell, mesh and strain | 20.14 − 20.13 | 0.01 |
| Cp (J/(K mol of atoms)) | the expansion's bar | 2 × 21.64/77.42 × 0.54, which is Cp − Cv | 0.30 |
| Vibrational entropy (J/(K mol of atoms)) | supercell, mesh and strain | 21.24 − 21.26 | −0.02 |
| Static bulk modulus (GPa) | supercell, mesh and strain | 38.90 − 38.89 | 0.01 |
| Bulk modulus, quasi-harmonic over volume (GPa) | the fit's range | 31.62 − 31.82 | −0.20 |

A value's bar is the root of the sum of the squares of its changes, and at least one in the last place that is printed.

### The polymorph's values

| At 300 K | Value | Error bar | The bar covers |
| --- | --- | --- | --- |
| Volume expansion, first order (10⁻⁶/K) | 77.4 | ±21.6 | supercell, mesh and strain; the two theories |
| Volume expansion, quasi-harmonic over volume (10⁻⁶/K) | 99.0 | ±21.7 | the two theories; the fit's range |
| Grüneisen parameter, αBV/Cv | 1.07 | ±0.30 | supercell, mesh and strain; the two theories |
| Cp (J/(K mol of atoms)) | 20.13 | ±0.30 | supercell, mesh and strain; the expansion's bar |
| Vibrational entropy (J/(K mol of atoms)) | 21.26 | ±0.02 | supercell, mesh and strain |
| Static bulk modulus (GPa) | 38.9 | ±0.1 | supercell, mesh and strain |
| Bulk modulus, quasi-harmonic over volume (GPa) | 31.8 | ±0.2 | the fit's range |
| Cp (J/(g K)) | 0.996 | ±0.015 | supercell, mesh and strain; the expansion's bar |
| Debye temperature of the hot limit, from the mean square frequency (K) | 727 | not calculated | nothing |

The linear expansion of S35 at 300 K, to first order and in 10⁻⁶/K, is:

| Run | Along a | Along b | Along c | Least principal value | Middle | Greatest |
| --- | --- | --- | --- | --- | --- | --- |
| Main | 26.9 | 26.9 | 23.5 | 23.5 | 26.9 | 26.9 |
| Repeated with other settings | 26.9 | 26.9 | 24.2 | 24.2 | 26.9 | 26.9 |

As a test, six supercells were drawn from the harmonic phonons' own distribution of displacements, with zero-point motion. This is the rms force that the harmonic constants miss in them, as a share of the whole, at the first of 100, 300 and 600 K where it passes 40%. A large share need not shift an element's mean frequency much.

| T (K) | All atoms of S35 | Li | F | Na | Si | Ti |
| --- | --- | --- | --- | --- | --- | --- |
| 300 | 28% | 48% | 28% | 40% | 22% | 21% |
| 600 | 41% | 64% | 42% | 56% | 26% | 30% |

No bar covers anharmonicity beyond the quasi-harmonic level or the functional's error. With the force constants interpolated between the supercell's own wave vectors, S35 has imaginary modes down to 0.49i THz, which are left out of any sum that meets them. At q = (−1/8, 1/24, 1/4) in the conventional cell's reciprocal axes, interpolation gives 0.49i THz, and a supercell that holds that wave vector gives 0.70 THz. So that mode is an artefact of the interpolation. False softness tends to overstate the atoms' thermal motion, and makes other values that hang on the lowest modes less sure. In S35 41% of the rms force at 600 K isn't harmonic, so its values at that temperature and above are rough. For Li in S35 48% of the rms force isn't harmonic at 300 K, so that element's motion is rough from there. No separate long-range electric term is added to the phonons, so the splitting of longitudinal from transverse optical modes is missing at Γ and rough near it. Values above room temperature assume that the phase survives.

